# Simulated properties of Cs6KTlZn6Au4Cl24, polymorph S17

The nominal charges in Cs6KTlZn6Au4Cl24 are Cs +1, K +1, Tl +1, Zn +2, Au +1 and Cl -1. A structure search gave the polymorphs and their orderings their names. “The learned potential” is the interatomic potential of that search. These logs supplement a report on the compound, whose other calculations supply the inputs that aren't derived here.

S17, an ordered state, as relaxed in r²SCAN+rVV10 with no U, in fractional coordinates:
P1; a 9.470, b 11.882, c 12.650, α 100.9, β 102.5, γ 111.2
Cs 0.760 0.144 0.026
Cs 0.786 0.269 0.427
Cs 0.432 0.474 0.358
Cs 0.470 0.610 0.746
Cs 0.114 0.790 0.698
Cs 0.151 0.946 0.084
K 0.744 0.582 0.075
Tl 0.130 0.479 0.985
Zn 0.219 0.128 0.450
Zn 0.376 0.268 0.011
Zn 0.816 0.472 0.748
Zn 0.090 0.603 0.338
Zn 0.526 0.825 0.086
Zn 0.696 0.924 0.660
Au 0.073 0.190 0.672
Au 0.491 0.167 0.707
Au 0.575 0.824 0.352
Au 0.898 0.823 0.366
Cl 0.606 0.349 0.158
Cl 0.954 0.017 0.334
Cl 0.634 0.993 0.505
Cl 0.197 0.296 0.559
Cl 0.346 0.082 0.906
Cl 0.369 0.167 0.341
Cl 0.715 0.324 0.846
Cl 0.540 0.920 0.769
Cl 0.289 0.682 0.499
Cl 0.617 0.418 0.591
Cl 0.174 0.253 0.084
Cl 0.875 0.654 0.876
Cl 0.022 0.396 0.272
Cl 0.032 0.462 0.711
Cl 0.495 0.665 0.184
Cl 0.390 0.416 0.915
Cl 0.725 0.749 0.599
Cl 0.298 0.733 0.942
Cl 0.870 0.629 0.389
Cl 0.552 0.007 0.192
Cl 0.945 0.083 0.781
Cl 0.736 0.833 0.029
Cl 0.274 0.011 0.562
Cl 0.111 0.694 0.198
Cs has 8 to 10 Cl at 3.40–3.97 Å; K has 7 Cl at 3.09–3.69 Å (uncounted ones from 3.76); Tl has 7 Cl at 3.07–3.53 Å; Zn has 4 Cl at 2.18–2.43 Å; Au has 2 Cl at 2.29–2.32 Å.
By those neighbours, the Cs polyhedra share corners, edges and faces with one another and form sheets; no two K share an anion; no two Tl share an anion; no two Zn share an anion; no two Au share an anion. All the bonds between cations and anions together form a three-dimensional network.

A calculation below may use another cell or other axes, or relax the structure again.

## Thermal expansion and heat capacity of polymorph S17

The phonons here are calculated in the learned interatomic potential that was used for the structure search.

A harmonic crystal doesn't expand. A real one does because its frequencies change with strain, so that straining it can lower the phonons' free energy at the cost of some elastic energy. Two routes are taken. The first expands to first order about the static structure, which gives every direction. The second finds the least of the free energy over several volumes, which also gives the bulk modulus against temperature, but it keeps the static shape of the cell at each volume. Neither includes the change of frequency that the phonons' own amplitudes bring.

### Polymorph S17

The structure (P1, 42 atoms) was taken from DFT and relaxed again in the learned potential, since phonons need a structure at rest in the forces that are used. Its volume went from 29.492 to 29.559 Å³ per atom, a change of 0.2%, and the furthest that an atom moved within the cell was 0.135 Å. The conventional cell is then a = 9.483, b = 11.906 and c = 12.677 Å, with α = 101.1°, β = 102.5° and γ = 111.5°.

The force constants come from moving each of the 42 atoms of the primitive cell by ±0.02 Å along three axes, in a supercell of 210 atoms whose shortest repeat is 18.3 Å. On a mesh of 8×8×6 wave vectors, which avoids Γ, the frequencies reach 10.61 THz and average 3.99 THz. The lowest is 0.06 THz, so none is imaginary.

The mesh's modes are spread as follows, per atom of the crystal. Each mode is divided among the elements by their shares of its kinetic energy.

| Frequency (THz) | All | Cl | K | Zn | Cs | Au | Tl |
| --- | --- | --- | --- | --- | --- | --- | --- |
| 0.00 to 0.35 | 0.0165 | 0.0047 | 0.0002 | 0.0018 | 0.0037 | 0.0051 | 0.0011 |
| 0.35 to 0.71 | 0.1358 | 0.0364 | 0.0010 | 0.0104 | 0.0198 | 0.0535 | 0.0146 |
| 0.71 to 1.06 | 0.2134 | 0.0487 | 0.0018 | 0.0154 | 0.0523 | 0.0658 | 0.0295 |
| 1.06 to 1.41 | 0.2576 | 0.0518 | 0.0030 | 0.0191 | 0.1166 | 0.0524 | 0.0146 |
| 1.41 to 1.77 | 0.2360 | 0.0608 | 0.0088 | 0.0210 | 0.1064 | 0.0354 | 0.0036 |
| 1.77 to 2.12 | 0.2098 | 0.0961 | 0.0073 | 0.0330 | 0.0544 | 0.0167 | 0.0024 |
| 2.12 to 2.48 | 0.2041 | 0.1164 | 0.0035 | 0.0407 | 0.0296 | 0.0117 | 0.0022 |
| 2.48 to 2.83 | 0.2015 | 0.1203 | 0.0068 | 0.0422 | 0.0212 | 0.0100 | 0.0010 |
| 2.83 to 3.18 | 0.1482 | 0.1032 | 0.0059 | 0.0250 | 0.0093 | 0.0044 | 0.0004 |
| 3.18 to 3.54 | 0.1637 | 0.1299 | 0.0041 | 0.0197 | 0.0058 | 0.0036 | 0.0006 |
| 3.54 to 3.89 | 0.1846 | 0.1464 | 0.0044 | 0.0275 | 0.0040 | 0.0021 | 0.0004 |
| 3.89 to 4.24 | 0.1410 | 0.1145 | 0.0028 | 0.0196 | 0.0031 | 0.0006 | 0.0003 |
| 4.24 to 4.60 | 0.0856 | 0.0681 | 0.0070 | 0.0079 | 0.0019 | 0.0002 | 0.0005 |
| 4.60 to 4.95 | 0.0321 | 0.0191 | 0.0112 | 0.0014 | 0.0002 | 0.0000 | 0.0002 |
| 4.95 to 5.31 | 0.0082 | 0.0045 | 0.0034 | 0.0002 | 0.0001 | 0.0000 | 0.0000 |
| 6.01 to 6.37 | 0.0238 | 0.0191 | 0.0000 | 0.0045 | 0.0001 | 0.0000 | 0.0000 |
| 6.37 to 6.72 | 0.0238 | 0.0183 | 0.0000 | 0.0053 | 0.0000 | 0.0001 | 0.0000 |
| 6.72 to 7.07 | 0.0476 | 0.0367 | 0.0000 | 0.0103 | 0.0001 | 0.0005 | 0.0000 |
| 7.43 to 7.78 | 0.0476 | 0.0371 | 0.0000 | 0.0101 | 0.0000 | 0.0004 | 0.0000 |
| 7.78 to 8.14 | 0.0476 | 0.0386 | 0.0000 | 0.0086 | 0.0000 | 0.0003 | 0.0000 |
| 8.14 to 8.49 | 0.0238 | 0.0183 | 0.0000 | 0.0054 | 0.0000 | 0.0002 | 0.0000 |
| 8.49 to 8.84 | 0.0714 | 0.0585 | 0.0000 | 0.0127 | 0.0000 | 0.0001 | 0.0000 |
| 8.84 to 9.20 | 0.1131 | 0.1013 | 0.0000 | 0.0103 | 0.0000 | 0.0014 | 0.0000 |
| 9.20 to 9.55 | 0.1128 | 0.0917 | 0.0000 | 0.0201 | 0.0000 | 0.0010 | 0.0000 |
| 9.55 to 9.90 | 0.1074 | 0.0762 | 0.0000 | 0.0210 | 0.0000 | 0.0102 | 0.0000 |
| 9.90 to 10.26 | 0.0959 | 0.0665 | 0.0000 | 0.0205 | 0.0000 | 0.0088 | 0.0000 |
| 10.26 to 10.61 | 0.0470 | 0.0310 | 0.0000 | 0.0148 | 0.0000 | 0.0013 | 0.0000 |

#### Heat capacity and entropy

With x = hν/kT, a mode adds k·x²eˣ/(eˣ − 1)² to the heat capacity, k[x/(eˣ − 1) − ln(1 − e⁻ˣ)] to the entropy, and hν/2 + kT ln(1 − e⁻ˣ) to the free energy. These are averaged over the mesh, and given per atom. The mean square frequency is 25.43 THz², which corresponds to a Debye temperature of (h/k)·√(5⟨ν²⟩/3) = 312 K.

| T (K) | Free energy (meV) | Energy (meV) | Entropy (k) | Cv (k) | Cv (J/(g K)) |
| --- | --- | --- | --- | --- | --- |
| 0 | 24.75 | 24.75 | 0.0000 | 0.0000 | 0.0000 |
| 30 | 24.16 | 25.79 | 0.6337 | 0.9617 | 0.1093 |
| 40 | 23.47 | 26.76 | 0.9539 | 1.2670 | 0.1440 |
| 50 | 22.52 | 27.96 | 1.2633 | 1.5050 | 0.1711 |
| 75 | 19.03 | 31.68 | 1.9578 | 1.9161 | 0.2178 |
| 100 | 14.15 | 36.12 | 2.5489 | 2.1896 | 0.2489 |
| 125 | 8.10 | 41.06 | 3.0595 | 2.3833 | 0.2709 |
| 150 | 1.02 | 46.35 | 3.5069 | 2.5219 | 0.2867 |
| 200 | −15.77 | 57.63 | 4.2588 | 2.6956 | 0.3064 |
| 250 | −35.48 | 69.47 | 4.8717 | 2.7924 | 0.3174 |
| 300 | −57.61 | 81.64 | 5.3864 | 2.8505 | 0.3240 |
| 350 | −81.80 | 94.00 | 5.8288 | 2.8877 | 0.3283 |
| 400 | −107.76 | 106.50 | 6.2161 | 2.9127 | 0.3311 |
| 450 | −135.30 | 119.09 | 6.5602 | 2.9302 | 0.3331 |
| 500 | −164.24 | 131.75 | 6.8696 | 2.9430 | 0.3346 |
| 600 | −225.83 | 157.19 | 7.4079 | 2.9600 | 0.3365 |
| 700 | −291.68 | 182.74 | 7.8650 | 2.9704 | 0.3377 |
| 800 | −361.21 | 208.37 | 8.2621 | 2.9772 | 0.3384 |
| 900 | −433.95 | 234.05 | 8.6130 | 2.9819 | 0.3390 |
| 1000 | −509.55 | 259.76 | 8.9274 | 2.9852 | 0.3394 |

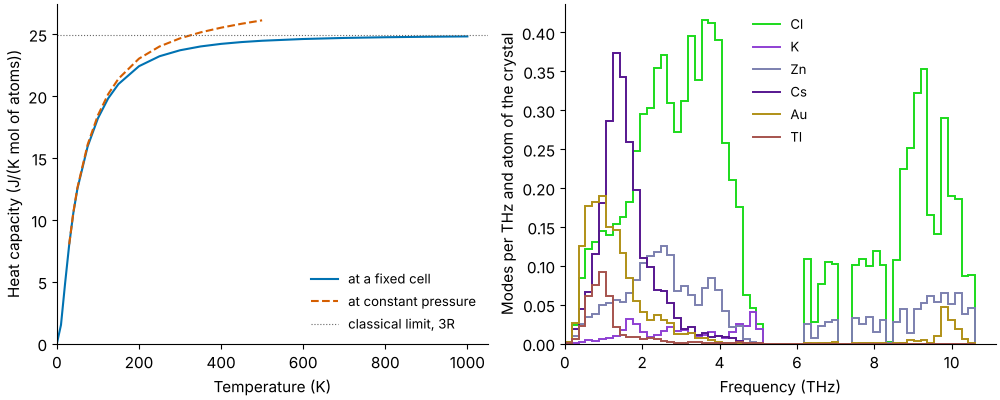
The lattice's heat capacity in S17 (left), and the density of the phonons from which it comes, divided among the elements by their shares of each mode's kinetic energy (right). The curve at constant pressure ends before the strain from warming passes 1.7% in the mean or 3% in one direction.

#### Stiffness

The cell was strained by ±0.6% in each of the six Voigt directions, with shears as engineering strains, and its atoms were relaxed each time. x, y and z are the Cartesian axes in which the conventional cell's unit vectors are a = (1.000, 0.000, 0.000), b = (−0.366, 0.931, 0.000), c = (−0.216, −0.291, 0.932). Stresses are in GPa, and positive in tension.

| Strain | xx | yy | zz | yz | xz | xy | Energy (meV/atom) | Largest shift (Å) |
| --- | --- | --- | --- | --- | --- | --- | --- | --- |
| +xx | 0.142 | 0.052 | 0.060 | 0.011 | 0.000 | −0.001 | 0.080 | 0.026 |
| −xx | −0.155 | −0.054 | −0.063 | −0.011 | 0.000 | 0.001 | 0.084 | 0.026 |
| +yy | 0.052 | 0.127 | 0.064 | −0.011 | −0.002 | 0.004 | 0.071 | 0.023 |
| −yy | −0.054 | −0.134 | −0.068 | 0.013 | 0.003 | −0.003 | 0.075 | 0.023 |
| +zz | 0.060 | 0.064 | 0.137 | 0.019 | 0.004 | 0.003 | 0.079 | 0.017 |
| −zz | −0.063 | −0.069 | −0.145 | −0.021 | −0.005 | −0.004 | 0.079 | 0.017 |
| +yz | 0.011 | −0.013 | 0.019 | 0.044 | −0.002 | −0.005 | 0.026 | 0.012 |
| −yz | −0.011 | 0.011 | −0.020 | −0.043 | 0.002 | 0.005 | 0.026 | 0.013 |
| +xz | −0.001 | −0.003 | 0.004 | −0.002 | 0.041 | 0.012 | 0.025 | 0.017 |
| −xz | 0.000 | 0.002 | −0.005 | 0.002 | −0.041 | −0.011 | 0.025 | 0.017 |
| +xy | −0.001 | 0.003 | 0.004 | −0.005 | 0.012 | 0.024 | 0.013 | 0.022 |
| −xy | 0.001 | −0.004 | −0.003 | 0.005 | −0.011 | −0.023 | 0.013 | 0.024 |

Each column of the stiffness is the difference between two such stresses over 0.012. So C₁₁ = (0.142 − (−0.155))/0.012 = 24.7 GPa. Making the matrix symmetric and giving it the relaxed structure's symmetry changes no entry by more than 0.1 GPa.

| C (GPa) | xx | yy | zz | yz | xz | xy |
| --- | --- | --- | --- | --- | --- | --- |
| xx | 24.7 | 8.8 | 10.2 | 1.8 | −0.1 | −0.2 |
| yy | 8.8 | 21.7 | 11.0 | −2.0 | −0.4 | 0.6 |
| zz | 10.2 | 11.0 | 23.5 | 3.3 | 0.8 | 0.6 |
| yz | 1.8 | −2.0 | 3.3 | 7.3 | −0.4 | −0.9 |
| xz | −0.1 | −0.4 | 0.8 | −0.4 | 6.9 | 1.9 |
| xy | −0.2 | 0.6 | 0.6 | −0.9 | 1.9 | 3.9 |

Its least eigenvalue is 2.9 GPa, so it resists every strain. Its inverse is the compliance S, and one over the sum of S's upper left nine entries is the static bulk modulus under even pressure, 14.2 GPa.

#### Grüneisen parameters

The force constants were calculated again in each of the twelve strained cells. A mode with eigenvector e and angular frequency ω then has γᵢ = −⟨e|∂D/∂εᵢ|e⟩/(2ω²) = −∂ln ω/∂εᵢ, where D is the dynamical matrix, and its volume parameter is the mean of γ along x, y and z. The optical modes at Γ are these. Modes within 0.005 THz share their mean. No separate long-range electric term is added to the phonons, so the splitting of longitudinal from transverse optical modes is missing at Γ and rough near it.

| Mode | THz | Mostly | γ xx | γ yy | γ zz | γ volume |
| --- | --- | --- | --- | --- | --- | --- |
| 4 | 0.51 | Au 57% | 1.75 | 2.28 | 0.27 | 1.43 |
| 5 | 0.58 | Au 36% | 1.63 | 1.77 | 0.09 | 1.17 |
| 6 | 0.67 | Tl 30% | 1.69 | −1.10 | 0.59 | 0.39 |
| 7 | 0.71 | Au 36% | 1.71 | 1.56 | 2.03 | 1.77 |
| 8 | 0.74 | Cl 27% | 0.54 | 1.49 | 2.43 | 1.49 |
| 9 | 0.76 | Au 48% | 1.48 | −0.36 | 1.61 | 0.91 |
| 10 | 0.82 | Au 30% | 1.06 | 1.75 | 2.53 | 1.78 |
| 11 | 0.87 | Cs 28% | 3.32 | 0.62 | 3.23 | 2.39 |
| 12 | 0.91 | Au 54% | 2.23 | 1.13 | 1.15 | 1.50 |
| 13 | 0.95 | Cs 46% | 1.01 | 1.69 | 1.73 | 1.48 |
| 14 | 0.99 | Cs 31% | 1.20 | 1.33 | 1.19 | 1.24 |
| 15 | 1.02 | Au 45% | 2.30 | 1.00 | 1.24 | 1.51 |
| 16 | 1.06 | Cs 40% | 2.62 | 1.17 | 1.63 | 1.81 |
| 17 | 1.10 | Cs 35% | 1.66 | 0.12 | 1.39 | 1.05 |
| 18 | 1.13 | Au 37% | 3.38 | 1.03 | 2.08 | 2.16 |
| 19 | 1.16 | Tl 40% | 1.83 | 0.65 | 0.95 | 1.15 |
| 20 | 1.19 | Cs 44% | 1.95 | 1.35 | 1.74 | 1.68 |
| 21 | 1.23 | Au 41% | 1.57 | 0.61 | 1.13 | 1.10 |
| 22 | 1.24 | Cs 57% | 2.03 | 2.24 | 2.45 | 2.24 |
| 23 | 1.31 | Cs 48% | 2.42 | 0.75 | 1.79 | 1.66 |
| 24 | 1.33 | Cs 51% | 1.25 | 0.95 | 1.22 | 1.14 |
| 25 | 1.35 | Cs 65% | 2.20 | 1.62 | 2.41 | 2.07 |
| 26 | 1.40 | Cs 54% | 2.29 | 1.13 | 2.26 | 1.89 |
| 27 | 1.46 | Cs 44% | 1.69 | 1.89 | 2.29 | 1.96 |
| 28 | 1.49 | Cs 44% | 1.69 | 1.87 | 1.71 | 1.76 |
| 29 | 1.49 | Cs 55% | 1.69 | 1.87 | 1.71 | 1.76 |
| 30 | 1.52 | Cs 45% | 2.03 | 1.51 | 1.43 | 1.66 |
| 31 | 1.58 | Cs 39% | 1.14 | 1.24 | 1.33 | 1.24 |
| 32 | 1.60 | Cs 37% | 1.78 | 1.02 | 1.93 | 1.58 |
| 33 | 1.61 | Cs 37% | 1.10 | 1.03 | 0.92 | 1.02 |
| 34 | 1.68 | Cs 38% | 0.84 | 1.71 | 0.97 | 1.17 |
| 35 | 1.70 | Cs 54% | 0.98 | 2.15 | 2.30 | 1.81 |
| 36 | 1.74 | Cs 41% | 1.47 | 1.71 | 1.60 | 1.59 |
| 37 | 1.77 | Cs 43% | 1.52 | 1.80 | 2.54 | 1.96 |
| 38 | 1.80 | Cl 36% | 1.14 | 2.15 | 2.00 | 1.76 |
| 39 | 1.89 | Cl 43% | 1.54 | 1.80 | 2.06 | 1.80 |
| 40 | 1.90 | Cl 41% | 1.08 | 1.33 | 1.90 | 1.44 |
| 41 | 1.94 | Cl 53% | 2.21 | 1.73 | 2.29 | 2.08 |
| 42 | 1.98 | Cl 43% | 1.89 | 3.16 | 1.90 | 2.32 |
| 43 | 2.02 | Cl 47% | 1.24 | 1.63 | 2.00 | 1.63 |
| 44 | 2.06 | Cl 57% | 2.12 | 1.72 | 1.43 | 1.76 |
| 45 | 2.12 | Cl 51% | 1.72 | 1.57 | 1.46 | 1.58 |
| 46 | 2.17 | Cl 65% | 3.62 | 1.32 | 2.91 | 2.62 |
| 47 | 2.19 | Cl 48% | 2.39 | 1.47 | 1.57 | 1.81 |
| 48 | 2.21 | Cl 50% | 2.18 | 2.23 | 2.14 | 2.18 |
| 49 | 2.29 | Cl 70% | 2.52 | 0.95 | 1.83 | 1.77 |
| 50 | 2.30 | Cl 50% | 1.32 | 2.85 | 1.47 | 1.88 |
| 51 | 2.39 | Cl 51% | 1.37 | 2.07 | 1.74 | 1.73 |
| 52 | 2.40 | Cl 57% | 2.08 | 1.30 | 1.35 | 1.58 |
| 53 | 2.48 | Cl 71% | 1.49 | 2.86 | 1.58 | 1.98 |
| 54 | 2.50 | Cl 61% | 1.60 | 1.53 | 1.29 | 1.47 |
| 55 | 2.52 | Cl 57% | 1.61 | 1.10 | 1.52 | 1.41 |
| 56 | 2.54 | Cl 77% | 1.35 | 1.89 | 2.03 | 1.76 |
| 57 | 2.58 | Cl 63% | 1.57 | 1.32 | 2.06 | 1.65 |
| 58 | 2.62 | Cl 63% | 1.73 | 1.45 | 1.72 | 1.64 |
| 59 | 2.67 | Cl 44% | 1.02 | 2.00 | 0.87 | 1.30 |
| 60 | 2.72 | Cl 55% | 0.91 | 1.01 | 1.22 | 1.05 |
| 61 | 2.73 | Cl 59% | 1.99 | 1.31 | 1.13 | 1.47 |
| 62 | 2.83 | Cl 62% | 1.43 | 1.36 | 1.68 | 1.49 |
| 63 | 2.87 | Cl 66% | 1.33 | 1.08 | 1.41 | 1.27 |
| 64 | 2.91 | Cl 66% | 1.71 | 1.69 | 1.27 | 1.56 |
| 65 | 2.96 | Cl 73% | 1.30 | 1.73 | 1.30 | 1.44 |
| 66 | 3.05 | Cl 66% | 0.81 | 1.03 | 1.08 | 0.97 |
| 67 | 3.06 | Cl 65% | 0.54 | 0.43 | 0.74 | 0.57 |
| 68 | 3.09 | Cl 79% | 0.47 | 1.09 | 0.55 | 0.71 |
| 69 | 3.21 | Cl 83% | 1.20 | 1.12 | 0.93 | 1.08 |
| 70 | 3.23 | Cl 75% | 0.91 | 1.35 | 1.14 | 1.13 |
| 71 | 3.26 | Cl 74% | 0.83 | 0.81 | 0.55 | 0.73 |
| 72 | 3.32 | Cl 82% | 1.05 | 1.50 | 0.75 | 1.10 |
| 73 | 3.39 | Cl 80% | 1.20 | 1.02 | 0.71 | 0.97 |
| 74 | 3.45 | Cl 80% | 1.23 | 0.75 | 0.86 | 0.95 |
| 75 | 3.55 | Cl 76% | 1.11 | 0.80 | 0.79 | 0.90 |
| 76 | 3.56 | Cl 83% | 0.91 | 0.95 | 1.05 | 0.97 |
| 77 | 3.59 | Cl 76% | 0.87 | 0.97 | 0.67 | 0.84 |
| 78 | 3.62 | Cl 80% | 1.04 | 0.95 | 0.69 | 0.89 |
| 79 | 3.68 | Cl 86% | 1.68 | 1.19 | 1.13 | 1.33 |
| 80 | 3.74 | Cl 75% | 0.81 | 0.89 | 0.89 | 0.86 |
| 81 | 3.78 | Cl 74% | 0.56 | 0.86 | 0.61 | 0.68 |
| 82 | 3.83 | Cl 85% | 1.05 | 1.05 | 0.98 | 1.03 |
| 83 | 3.89 | Cl 78% | 0.63 | 0.73 | 0.84 | 0.73 |
| 84 | 3.91 | Cl 76% | 0.89 | 0.91 | 0.61 | 0.81 |
| 85 | 3.93 | Cl 82% | 0.93 | 0.89 | 0.71 | 0.84 |
| 86 | 4.02 | Cl 85% | 1.18 | 0.65 | 1.22 | 1.02 |
| 87 | 4.03 | Cl 78% | 0.94 | 0.66 | 1.03 | 0.88 |
| 88 | 4.12 | Cl 80% | 0.75 | 0.86 | 0.69 | 0.77 |
| 89 | 4.21 | Cl 87% | 1.07 | 1.10 | 1.43 | 1.20 |
| 90 | 4.31 | Cl 90% | 0.95 | 1.15 | 1.72 | 1.27 |
| 91 | 4.43 | Cl 82% | 0.63 | 0.63 | 0.43 | 0.56 |
| 92 | 4.49 | Cl 67% | 0.87 | 1.13 | 0.42 | 0.81 |
| 93 | 4.53 | Cl 72% | 0.63 | 1.23 | 0.57 | 0.81 |
| 94 | 4.84 | K 49% | 1.25 | 1.64 | 0.34 | 1.08 |
| 95 | 6.24 | Cl 80% | 0.08 | 2.11 | −0.20 | 0.66 |
| 96 | 6.52 | Cl 78% | 1.78 | 0.24 | 0.52 | 0.85 |
| 97 | 6.77 | Cl 78% | 0.53 | 1.71 | 0.39 | 0.88 |
| 98 | 6.97 | Cl 76% | 0.40 | 0.41 | 0.65 | 0.49 |
| 99 | 7.43 | Cl 75% | 0.43 | 0.30 | 0.05 | 0.26 |
| 100 | 7.71 | Cl 81% | 0.24 | 0.47 | 0.80 | 0.50 |
| 101 | 7.82 | Cl 74% | 0.74 | 1.01 | 0.51 | 0.75 |
| 102 | 7.98 | Cl 87% | 0.56 | 0.25 | 0.59 | 0.46 |
| 103 | 8.29 | Cl 77% | 0.31 | 0.26 | 0.40 | 0.32 |
| 104 | 8.55 | Cl 80% | 0.48 | 0.30 | 0.44 | 0.41 |
| 105 | 8.68 | Cl 92% | 0.29 | 0.46 | 0.67 | 0.47 |
| 106 | 8.77 | Cl 74% | 0.69 | 0.29 | 0.38 | 0.45 |
| 107 | 8.94 | Cl 96% | −0.18 | −0.20 | 0.30 | −0.03 |
| 108 | 8.97 | Cl 91% | 0.20 | −0.12 | 0.21 | 0.10 |
| 109 | 9.06 | Cl 87% | 0.19 | −0.07 | 0.15 | 0.09 |
| 110 | 9.13 | Cl 89% | 0.33 | 0.09 | 0.28 | 0.23 |
| 111 | 9.17 | Cl 80% | 0.32 | 0.16 | 0.33 | 0.27 |
| 112 | 9.22 | Cl 93% | 0.45 | 0.22 | 0.52 | 0.40 |
| 113 | 9.26 | Cl 74% | 0.55 | 0.24 | 0.37 | 0.39 |
| 114 | 9.35 | Cl 97% | −0.28 | −0.17 | 0.08 | −0.12 |
| 115 | 9.42 | Cl 72% | 0.51 | 0.35 | 0.48 | 0.45 |
| 116 | 9.53 | Cl 67% | 0.48 | 0.24 | 0.71 | 0.48 |
| 117 | 9.68 | Cl 70% | 0.38 | 0.20 | 0.45 | 0.34 |
| 118 | 9.76 | Cl 72% | 0.20 | 0.13 | 0.38 | 0.23 |
| 119 | 9.76 | Cl 71% | 0.20 | 0.13 | 0.38 | 0.23 |
| 120 | 9.82 | Cl 74% | 0.12 | 0.03 | 0.35 | 0.17 |
| 121 | 9.95 | Cl 64% | 0.50 | 0.30 | 0.53 | 0.44 |
| 122 | 10.04 | Cl 75% | −0.14 | −0.07 | 0.12 | −0.03 |
| 123 | 10.08 | Cl 70% | 0.26 | 0.13 | 0.20 | 0.20 |
| 124 | 10.21 | Cl 67% | 0.30 | 0.18 | 0.14 | 0.21 |
| 125 | 10.22 | Cl 68% | 0.37 | 0.16 | 0.35 | 0.30 |
| 126 | 10.53 | Cl 66% | 0.59 | 0.45 | 0.42 | 0.48 |

Over the whole mesh, with the branches numbered by frequency at each wave vector:

| Branch | Range (THz) | Mean γ | Its standard deviation | Heat capacity at 300 K (k) | Mostly |
| --- | --- | --- | --- | --- | --- |
| 1 | 0.06 to 0.47 | 1.28 | 1.14 | 0.989 | Au 32% |
| 2 | 0.12 to 0.54 | 1.76 | 0.91 | 1.000 | Au 43% |
| 3 | 0.22 to 0.59 | 1.66 | 0.55 | 0.999 | Au 43% |
| 4 | 0.46 to 0.63 | 1.56 | 0.55 | 0.999 | Au 40% |
| 5 | 0.52 to 0.67 | 1.29 | 0.45 | 0.999 | Au 37% |
| 6 | 0.61 to 0.72 | 1.63 | 0.57 | 0.999 | Au 39% |
| 7 | 0.67 to 0.76 | 1.85 | 0.53 | 0.999 | Au 35% |
| 8 | 0.72 to 0.82 | 1.71 | 0.32 | 0.999 | Au 34% |
| 9 | 0.75 to 0.87 | 1.76 | 0.25 | 0.999 | Au 31% |
| 10 | 0.81 to 0.90 | 1.66 | 0.29 | 0.998 | Au 35% |
| 11 | 0.85 to 0.95 | 1.76 | 0.30 | 0.998 | Au 32% |
| 12 | 0.89 to 0.99 | 1.58 | 0.29 | 0.998 | Au 30% |
| 13 | 0.92 to 1.01 | 1.64 | 0.26 | 0.998 | Cs 28% |
| 14 | 0.96 to 1.04 | 1.69 | 0.25 | 0.998 | Cs 28% |
| 15 | 0.98 to 1.07 | 1.67 | 0.25 | 0.998 | Cs 28% |
| 16 | 1.03 to 1.11 | 1.61 | 0.20 | 0.998 | Cs 33% |
| 17 | 1.07 to 1.15 | 1.65 | 0.24 | 0.997 | Cs 37% |
| 18 | 1.10 to 1.18 | 1.79 | 0.22 | 0.997 | Cs 41% |
| 19 | 1.13 to 1.21 | 1.74 | 0.25 | 0.997 | Cs 42% |
| 20 | 1.18 to 1.25 | 1.78 | 0.24 | 0.997 | Cs 47% |
| 21 | 1.20 to 1.28 | 1.76 | 0.25 | 0.997 | Cs 49% |
| 22 | 1.23 to 1.30 | 1.65 | 0.20 | 0.997 | Cs 47% |
| 23 | 1.26 to 1.34 | 1.68 | 0.19 | 0.996 | Cs 49% |
| 24 | 1.30 to 1.36 | 1.66 | 0.21 | 0.996 | Cs 50% |
| 25 | 1.33 to 1.39 | 1.67 | 0.20 | 0.996 | Cs 49% |
| 26 | 1.35 to 1.43 | 1.72 | 0.17 | 0.996 | Cs 50% |
| 27 | 1.39 to 1.46 | 1.71 | 0.16 | 0.996 | Cs 49% |
| 28 | 1.43 to 1.50 | 1.73 | 0.14 | 0.995 | Cs 51% |
| 29 | 1.46 to 1.53 | 1.69 | 0.16 | 0.995 | Cs 48% |
| 30 | 1.49 to 1.56 | 1.60 | 0.15 | 0.995 | Cs 47% |
| 31 | 1.52 to 1.61 | 1.63 | 0.17 | 0.995 | Cs 49% |
| 32 | 1.54 to 1.62 | 1.62 | 0.18 | 0.995 | Cs 47% |
| 33 | 1.58 to 1.67 | 1.61 | 0.17 | 0.994 | Cs 42% |
| 34 | 1.62 to 1.71 | 1.63 | 0.23 | 0.994 | Cs 41% |
| 35 | 1.67 to 1.74 | 1.65 | 0.19 | 0.994 | Cs 40% |
| 36 | 1.70 to 1.78 | 1.68 | 0.19 | 0.994 | Cs 39% |
| 37 | 1.75 to 1.82 | 1.78 | 0.20 | 0.993 | Cl 36% |
| 38 | 1.79 to 1.86 | 1.79 | 0.22 | 0.993 | Cl 38% |
| 39 | 1.83 to 1.89 | 1.71 | 0.19 | 0.993 | Cl 40% |
| 40 | 1.86 to 1.93 | 1.77 | 0.15 | 0.992 | Cl 41% |
| 41 | 1.89 to 1.98 | 1.80 | 0.15 | 0.992 | Cl 49% |
| 42 | 1.96 to 2.02 | 1.95 | 0.15 | 0.992 | Cl 49% |
| 43 | 2.00 to 2.08 | 1.74 | 0.15 | 0.991 | Cl 53% |
| 44 | 2.03 to 2.10 | 1.71 | 0.13 | 0.991 | Cl 52% |
| 45 | 2.08 to 2.14 | 1.81 | 0.18 | 0.991 | Cl 52% |
| 46 | 2.12 to 2.17 | 1.89 | 0.19 | 0.990 | Cl 55% |
| 47 | 2.15 to 2.22 | 1.88 | 0.29 | 0.990 | Cl 56% |
| 48 | 2.19 to 2.26 | 1.83 | 0.19 | 0.990 | Cl 54% |
| 49 | 2.23 to 2.31 | 1.77 | 0.16 | 0.989 | Cl 54% |
| 50 | 2.28 to 2.35 | 1.66 | 0.16 | 0.989 | Cl 57% |
| 51 | 2.31 to 2.39 | 1.57 | 0.14 | 0.988 | Cl 59% |
| 52 | 2.36 to 2.43 | 1.59 | 0.14 | 0.988 | Cl 58% |
| 53 | 2.39 to 2.48 | 1.64 | 0.15 | 0.987 | Cl 63% |
| 54 | 2.43 to 2.51 | 1.68 | 0.20 | 0.987 | Cl 62% |
| 55 | 2.47 to 2.54 | 1.60 | 0.19 | 0.987 | Cl 61% |
| 56 | 2.51 to 2.58 | 1.54 | 0.21 | 0.986 | Cl 62% |
| 57 | 2.55 to 2.61 | 1.41 | 0.12 | 0.986 | Cl 61% |
| 58 | 2.59 to 2.65 | 1.43 | 0.09 | 0.985 | Cl 58% |
| 59 | 2.65 to 2.70 | 1.28 | 0.16 | 0.985 | Cl 54% |
| 60 | 2.67 to 2.73 | 1.31 | 0.17 | 0.984 | Cl 55% |
| 61 | 2.73 to 2.78 | 1.34 | 0.11 | 0.984 | Cl 61% |
| 62 | 2.76 to 2.85 | 1.38 | 0.14 | 0.984 | Cl 65% |
| 63 | 2.83 to 2.91 | 1.51 | 0.07 | 0.983 | Cl 65% |
| 64 | 2.91 to 2.97 | 1.29 | 0.11 | 0.982 | Cl 68% |
| 65 | 2.94 to 3.02 | 1.31 | 0.16 | 0.981 | Cl 70% |
| 66 | 3.01 to 3.08 | 1.00 | 0.15 | 0.981 | Cl 69% |
| 67 | 3.04 to 3.12 | 0.89 | 0.13 | 0.980 | Cl 71% |
| 68 | 3.10 to 3.18 | 1.05 | 0.18 | 0.979 | Cl 74% |
| 69 | 3.16 to 3.22 | 0.96 | 0.11 | 0.979 | Cl 78% |
| 70 | 3.21 to 3.26 | 0.92 | 0.09 | 0.978 | Cl 77% |
| 71 | 3.25 to 3.33 | 0.91 | 0.10 | 0.977 | Cl 77% |
| 72 | 3.32 to 3.37 | 1.00 | 0.12 | 0.977 | Cl 80% |
| 73 | 3.36 to 3.48 | 1.06 | 0.10 | 0.976 | Cl 81% |
| 74 | 3.44 to 3.49 | 0.96 | 0.11 | 0.975 | Cl 82% |
| 75 | 3.48 to 3.55 | 0.91 | 0.10 | 0.974 | Cl 79% |
| 76 | 3.52 to 3.58 | 0.99 | 0.08 | 0.973 | Cl 80% |
| 77 | 3.57 to 3.63 | 0.98 | 0.12 | 0.973 | Cl 80% |
| 78 | 3.61 to 3.68 | 1.02 | 0.11 | 0.972 | Cl 81% |
| 79 | 3.66 to 3.73 | 1.10 | 0.13 | 0.971 | Cl 80% |
| 80 | 3.72 to 3.78 | 0.82 | 0.07 | 0.971 | Cl 79% |
| 81 | 3.77 to 3.83 | 0.89 | 0.09 | 0.970 | Cl 79% |
| 82 | 3.81 to 3.86 | 0.84 | 0.10 | 0.969 | Cl 78% |
| 83 | 3.84 to 3.91 | 0.88 | 0.10 | 0.969 | Cl 79% |
| 84 | 3.89 to 3.97 | 0.85 | 0.08 | 0.968 | Cl 80% |
| 85 | 3.93 to 4.02 | 0.88 | 0.07 | 0.967 | Cl 81% |
| 86 | 3.98 to 4.05 | 0.90 | 0.06 | 0.966 | Cl 83% |
| 87 | 4.04 to 4.15 | 0.86 | 0.07 | 0.965 | Cl 82% |
| 88 | 4.10 to 4.19 | 0.90 | 0.08 | 0.964 | Cl 79% |
| 89 | 4.19 to 4.29 | 1.08 | 0.07 | 0.963 | Cl 84% |
| 90 | 4.31 to 4.37 | 1.15 | 0.12 | 0.961 | Cl 85% |
| 91 | 4.37 to 4.46 | 0.81 | 0.15 | 0.959 | Cl 78% |
| 92 | 4.46 to 4.59 | 0.70 | 0.06 | 0.958 | Cl 80% |
| 93 | 4.53 to 4.73 | 0.85 | 0.05 | 0.955 | Cl 66% |
| 94 | 4.85 to 4.98 | 1.00 | 0.05 | 0.950 | Cl 52% |
| 95 | 6.22 to 6.25 | 0.67 | 0.01 | 0.921 | Cl 80% |
| 96 | 6.53 to 6.60 | 0.83 | 0.01 | 0.913 | Cl 77% |
| 97 | 6.77 to 6.80 | 0.87 | 0.00 | 0.907 | Cl 78% |
| 98 | 6.97 to 7.00 | 0.48 | 0.00 | 0.902 | Cl 76% |
| 99 | 7.43 to 7.46 | 0.26 | 0.00 | 0.890 | Cl 75% |
| 100 | 7.70 to 7.73 | 0.52 | 0.01 | 0.882 | Cl 81% |
| 101 | 7.81 to 7.85 | 0.74 | 0.01 | 0.879 | Cl 74% |
| 102 | 7.98 to 7.99 | 0.46 | 0.00 | 0.874 | Cl 88% |
| 103 | 8.29 to 8.31 | 0.32 | 0.00 | 0.865 | Cl 77% |
| 104 | 8.54 to 8.58 | 0.41 | 0.01 | 0.857 | Cl 80% |
| 105 | 8.67 to 8.71 | 0.50 | 0.02 | 0.853 | Cl 91% |
| 106 | 8.76 to 8.77 | 0.42 | 0.02 | 0.851 | Cl 75% |
| 107 | 8.91 to 8.95 | −0.05 | 0.02 | 0.846 | Cl 95% |
| 108 | 8.96 to 9.00 | 0.11 | 0.02 | 0.845 | Cl 91% |
| 109 | 9.07 to 9.11 | 0.06 | 0.02 | 0.841 | Cl 90% |
| 110 | 9.11 to 9.16 | 0.31 | 0.05 | 0.840 | Cl 91% |
| 111 | 9.15 to 9.22 | 0.32 | 0.05 | 0.838 | Cl 77% |
| 112 | 9.22 to 9.25 | 0.32 | 0.05 | 0.836 | Cl 89% |
| 113 | 9.25 to 9.32 | 0.31 | 0.04 | 0.835 | Cl 78% |
| 114 | 9.34 to 9.40 | −0.05 | 0.04 | 0.832 | Cl 95% |
| 115 | 9.42 to 9.46 | 0.45 | 0.01 | 0.830 | Cl 71% |
| 116 | 9.51 to 9.59 | 0.46 | 0.02 | 0.826 | Cl 67% |
| 117 | 9.66 to 9.72 | 0.35 | 0.15 | 0.821 | Cl 70% |
| 118 | 9.73 to 9.77 | 0.18 | 0.13 | 0.820 | Cl 72% |
| 119 | 9.76 to 9.82 | 0.33 | 0.09 | 0.818 | Cl 69% |
| 120 | 9.80 to 9.87 | 0.11 | 0.07 | 0.817 | Cl 74% |
| 121 | 9.95 to 10.01 | 0.40 | 0.04 | 0.812 | Cl 65% |
| 122 | 10.04 to 10.08 | 0.00 | 0.03 | 0.810 | Cl 75% |
| 123 | 10.08 to 10.16 | 0.17 | 0.04 | 0.807 | Cl 71% |
| 124 | 10.16 to 10.30 | 0.29 | 0.07 | 0.804 | Cl 67% |
| 125 | 10.22 to 10.31 | 0.26 | 0.04 | 0.802 | Cl 66% |
| 126 | 10.54 to 10.61 | 0.48 | 0.01 | 0.792 | Cl 65% |

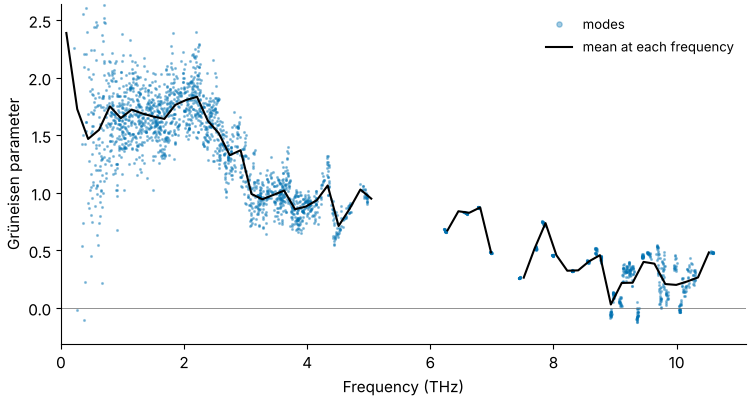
The volume Grüneisen parameters of 2,500 modes of S17 picked at random from the mesh, of which 16 lie outside the plot. A positive one softens as the crystal swells. Modes with a negative one hold 1.9% of the heat capacity at 300 K.

#### Expansion to first order

Warming at a fixed cell builds up a thermal pressure, positive in compression, whose slope with temperature is Σ c·γᵢ/V over the modes, where c is a mode's heat capacity. Letting the cell yield turns that into α = S·Σ c·γ/V. At 300 K, Cv = 2.8505 k per atom and V = 29.559 Å³ per atom, so Cv/V = 1.3314 MPa/K.

| Direction | γ, weighted by heat capacity | Thermal pressure's slope (MPa/K) | α (10⁻⁶/K) |
| --- | --- | --- | --- |
| xx | 1.271 | 1.693 | 41.53 |
| yy | 1.087 | 1.448 | 34.64 |
| zz | 1.201 | 1.599 | 33.60 |
| yz | 0.136 | 0.181 | 4.55 |
| xz | 0.038 | 0.051 | 18.06 |
| xy | −0.079 | −0.105 | −43.15 |

The first three add up to a volume coefficient of 109.8×10⁻⁶/K, and the shears are engineering strains. The tensor's principal values are 13.3, 35.4, 61.0×10⁻⁶/K. Zero-point motion alone swells the static cell by 0.69% in volume. The heat capacity at constant pressure adds T·V·α·C·α, which is 0.1159 k per atom at 300 K.

| T (K) | γ = αBV/Cv | α along a (10⁻⁶/K) | along b | along c | α volume | Volume over the static one (%) | Cp (J/(K mol of atoms)) |
| --- | --- | --- | --- | --- | --- | --- | --- |
| 30 | 1.594 | 21.06 | 23.76 | 11.95 | 50.27 | 0.757 | 8.018 |
| 40 | 1.546 | 25.92 | 30.11 | 15.24 | 64.20 | 0.814 | 10.580 |
| 50 | 1.503 | 29.32 | 34.74 | 17.48 | 74.15 | 0.884 | 12.589 |
| 75 | 1.414 | 34.28 | 41.61 | 20.70 | 88.83 | 1.090 | 16.091 |
| 100 | 1.344 | 36.88 | 45.03 | 22.53 | 96.46 | 1.322 | 18.456 |
| 125 | 1.292 | 38.43 | 46.93 | 23.73 | 100.96 | 1.570 | 20.157 |
| 150 | 1.256 | 39.43 | 48.08 | 24.56 | 103.83 | 1.826 | 21.401 |
| 200 | 1.212 | 40.58 | 49.31 | 25.58 | 107.10 | 2.354 | 23.025 |
| 250 | 1.188 | 41.18 | 49.92 | 26.14 | 108.79 | 2.894 | 24.007 |
| 300 | 1.175 | 41.53 | 50.27 | 26.47 | 109.78 | 3.441 | 24.664 |
| 350 | 1.166 | 41.74 | 50.48 | 26.68 | 110.39 | 3.991 | 25.146 |
| 400 | 1.160 | 41.89 | 50.62 | 26.83 | 110.80 | 4.544 | 25.526 |
| 450 | 1.156 | 41.99 | 50.71 | 26.93 | 111.08 | 5.099 | 25.843 |
| 500 | 1.153 | 42.06 | 50.78 | 27.00 | 111.29 | 5.655 | 26.120 |

Under 30 K the mesh is too coarse for the few modes that count. By 600 K the strain from warming has passed 1.7% in the mean or 3% in one direction, and a theory of first order gives no value.

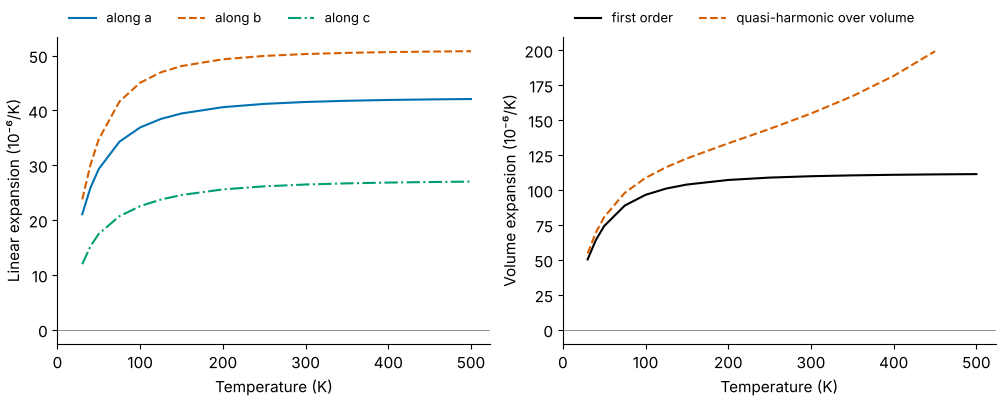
The coefficients of thermal expansion of S17, along the conventional cell's axes to first order (left) and of its volume (right). The first-order curves end before the strain from warming passes 1.7% in the mean or 3% in one direction. The quasi-harmonic curve ends where its least free energy leaves the volumes in the fit, or at 1,000 K.

#### The quasi-harmonic approximation over volume

At each of these volumes the cell's shape and the atoms were relaxed in the static potential, and the phonons were calculated again. Energies are in meV per atom, the static one being measured from the static minimum.

| Change (%) | Volume (Å³/atom) | Static energy | Static pressure (GPa) | Lowest mode (THz) | Mean (THz) | Phonons' free energy at 0 K | 300 K | 600 K | 900 K | In the fit |
| --- | --- | --- | --- | --- | --- | --- | --- | --- | --- | --- |
| −3.5 | 28.525 | 1.76 | 0.570 | 0.06 | 4.099 | 25.43 | −54.44 | −219.60 | −424.64 | yes |
| −2.0 | 28.968 | 0.55 | 0.307 | 0.06 | 4.050 | 25.12 | −55.88 | −222.43 | −428.88 | yes |
| −1.0 | 29.264 | 0.13 | 0.148 | 0.06 | 4.020 | 24.94 | −56.68 | −223.99 | −431.20 | yes |
| 0.0 | 29.559 | 0.00 | 0.000 | 0.06 | 3.989 | 24.75 | −57.61 | −225.83 | −433.95 | yes |
| 1.0 | 29.855 | 0.13 | −0.137 | 0.05 | 3.960 | 24.57 | −58.54 | −227.65 | −436.66 | yes |
| 2.0 | 30.151 | 0.50 | −0.263 | 0.05 | 3.933 | 24.40 | −59.41 | −229.37 | −439.24 | yes |
| 3.5 | 30.594 | 1.47 | −0.433 | 0.05 | 3.891 | 24.14 | −60.89 | −232.29 | −443.61 | yes |
| 5.0 | 31.037 | 2.88 | −0.582 | 0.04 | 3.855 | 23.91 | −62.15 | −234.77 | −447.32 | yes |
| 7.0 | 31.628 | 5.35 | −0.751 | 0.03 | 3.807 | 23.62 | −64.05 | −238.52 | −452.92 | yes |
| 9.5 | 32.367 | 9.21 | −0.914 | 0.04i | 3.757 | 23.31 | −66.24 | −242.84 | −459.36 | no |

Modes that are imaginary or under 0.1 THz are left out of the sums, and take their entropy with them. So the fit uses the longest run of volumes round the static one in which a real lowest mode keeps a third of its frequency, the share that is left out changes by under 0.05%, the cell relaxed, and the results lie on smooth curves.

The static energy is fitted by a third-order Birch–Murnaghan curve, which gives the calculated pressures within 0.01 GPa, and the phonons' free energy by a parabola, which misses it at 300 K by at most 0.071 meV per atom. Their sum F is least at the equilibrium volume. There B = V·∂²F/∂V², α = (∂s/∂V)/B with s the entropy, and Cp = Cv + T·V·B·α².

| T (K) | Volume (Å³/atom) | B (GPa) | α volume (10⁻⁶/K) | The same to first order | Cp (J/(K mol of atoms)) |
| --- | --- | --- | --- | --- | --- |
| 0 | 29.7655 | 13.8 | 0.0 | 0.0 | 0.000 |
| 50 | 29.8275 | 13.5 | 80.5 | 74.2 | 12.688 |
| 75 | 29.8951 | 13.2 | 98.0 | 88.8 | 16.189 |
| 100 | 29.9726 | 12.9 | 108.6 | 96.5 | 18.559 |
| 125 | 30.0564 | 12.6 | 116.2 | 101.0 | 20.274 |
| 150 | 30.1465 | 12.3 | 122.5 | 103.8 | 21.538 |
| 200 | 30.3404 | 11.7 | 133.3 | 107.1 | 23.227 |
| 250 | 30.5507 | 11.0 | 143.6 | 108.8 | 24.312 |
| 300 | 30.7796 | 10.4 | 154.6 | 109.8 | 25.119 |
| 350 | 31.0279 | 9.7 | 167.0 | 110.4 | 25.808 |
| 400 | 31.2987 | 8.9 | 181.5 | 110.8 | 26.472 |
| 450 | 31.5982 | 8.2 | 199.2 | 111.1 | 27.177 |

By 500 K the least free energy has left the volumes in the fit, and no value is given.

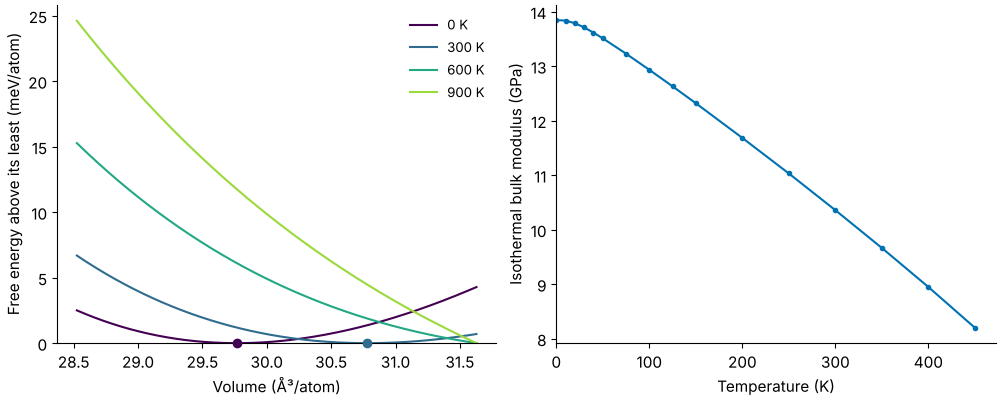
The fitted quasi-harmonic free energy of S17 against volume, each curve measured from its own lowest value, with a dot on each minimum that lies inside the range (left). The bulk modulus is the curvature at the minimum (right).

#### Error bars

The first-order calculation was repeated with a supercell of 126 atoms, a mesh of 6×6×4 and strains of ±1.0%. Its lowest mode is 0.03 THz. At 300 K the two runs give the following.

| Run | α along a (10⁻⁶/K) | along b | along c | α volume | γ = αBV/Cv | Static B (GPa) | Cp (J/(K mol of atoms)) | Entropy (J/(K mol of atoms)) |
| --- | --- | --- | --- | --- | --- | --- | --- | --- |
| Main | 41.53 | 50.27 | 26.47 | 109.78 | 1.17 | 14.25 | 24.66 | 44.78 |
| Repeated | 40.36 | 48.97 | 25.11 | 109.61 | 1.17 | 14.24 | 24.64 | 44.86 |

The fit over volume was repeated without an outer volume.

| Fit | B (GPa) | α volume (10⁻⁶/K) |
| --- | --- | --- |
| All volumes | 10.36 | 154.62 |
| Without the smallest | 10.18 | 157.75 |
| Without the largest | 10.51 | 151.50 |

| Value | Source | Arithmetic | Change |
| --- | --- | --- | --- |
| Volume expansion, first order (10⁻⁶/K) | supercell, mesh and strain | 109.61 − 109.78 | −0.17 |
| Volume expansion, first order (10⁻⁶/K) | the two theories | 154.62 − 109.78 | 44.84 |
| Volume expansion, quasi-harmonic over volume (10⁻⁶/K) | the two theories | 109.78 − 154.62 | −44.84 |
| Volume expansion, quasi-harmonic over volume (10⁻⁶/K) | the fit's range | 157.75 − 154.62 | 3.13 |
| Grüneisen parameter, αBV/Cv | supercell, mesh and strain | 1.17 − 1.17 | 0.00 |
| Grüneisen parameter, αBV/Cv | the two theories | 44.84 × 0.0107, which is BV/Cv in 10⁶ K | 0.48 |
| Cp (J/(K mol of atoms)) | supercell, mesh and strain | 24.64 − 24.66 | −0.02 |
| Cp (J/(K mol of atoms)) | the expansion's bar | 2 × 44.84/109.78 × 0.96, which is Cp − Cv | 0.78 |
| Vibrational entropy (J/(K mol of atoms)) | supercell, mesh and strain | 44.86 − 44.78 | 0.08 |
| Static bulk modulus (GPa) | supercell, mesh and strain | 14.24 − 14.25 | −0.01 |
| Bulk modulus, quasi-harmonic over volume (GPa) | the fit's range | 10.18 − 10.36 | −0.18 |

A value's bar is the root of the sum of the squares of its changes, and at least one in the last place that is printed.

### The polymorph's values

| At 300 K | Value | Error bar | The bar covers |
| --- | --- | --- | --- |
| Volume expansion, first order (10⁻⁶/K) | 109.8 | ±44.8 | supercell, mesh and strain; the two theories |
| Volume expansion, quasi-harmonic over volume (10⁻⁶/K) | 154.6 | ±44.9 | the two theories; the fit's range |
| Grüneisen parameter, αBV/Cv | 1.17 | ±0.48 | supercell, mesh and strain; the two theories |
| Cp (J/(K mol of atoms)) | 24.66 | ±0.78 | supercell, mesh and strain; the expansion's bar |
| Vibrational entropy (J/(K mol of atoms)) | 44.78 | ±0.08 | supercell, mesh and strain |
| Static bulk modulus (GPa) | 14.2 | ±0.1 | supercell, mesh and strain |
| Bulk modulus, quasi-harmonic over volume (GPa) | 10.4 | ±0.2 | the fit's range |
| Cp (J/(g K)) | 0.337 | ±0.011 | supercell, mesh and strain; the expansion's bar |
| Debye temperature of the hot limit, from the mean square frequency (K) | 312 | not calculated | nothing |

The linear expansion of S17 at 300 K, to first order and in 10⁻⁶/K, is:

| Run | Along a | Along b | Along c | Least principal value | Middle | Greatest |
| --- | --- | --- | --- | --- | --- | --- |
| Main | 41.5 | 50.3 | 26.5 | 13.3 | 35.4 | 61.0 |
| Repeated with other settings | 40.4 | 49.0 | 25.1 | 21.8 | 34.3 | 53.5 |

As a test, six supercells were drawn from the harmonic phonons' own distribution of displacements, with zero-point motion. This is the rms force that the harmonic constants miss in them, as a share of the whole, at the first of 100, 300 and 600 K where it passes 40%. A large share need not shift an element's mean frequency much.

| T (K) | All atoms of S17 | Cl | K | Zn | Cs | Au | Tl |
| --- | --- | --- | --- | --- | --- | --- | --- |
| 300 | 38% | 39% | 43% | 34% | 45% | 33% | 38% |
| 600 | 58% | 58% | 61% | 45% | 68% | 63% | 74% |

No bar covers anharmonicity beyond the quasi-harmonic level or the functional's error. In S17 58% of the rms force at 600 K isn't harmonic, so its values at that temperature and above are rough. For Cs in S17 45% of the rms force isn't harmonic at 300 K, so that element's motion is rough from there. No separate long-range electric term is added to the phonons, so the splitting of longitudinal from transverse optical modes is missing at Γ and rough near it. Values above room temperature assume that the phase survives.

## Powder patterns and thermal motion of polymorph S17

DFT here is VASP in r²SCAN+rVV10.

The phonons here are calculated in the learned interatomic potential that was used for the structure search.

A powder pattern is how a laboratory would recognise the phase. The lines' places follow from the cell by Bragg's law, λ = 2d sin θ, and their strengths from the structure factor F = Σ f·exp(−2π² g·U·g)·exp(2πi g·r), summed over the atoms. Here g is the reciprocal vector of length 1/d, r an atom's place, U its tensor of mean square displacements, and f its scattering strength. For X-rays f starts at the atomic number and falls with sin θ/λ, and for neutrons it's a fixed length, which doesn't grow with the atomic number. Both come from standard tables for neutral, natural atoms. The wavelength is set to λ = 1.5406 Å (copper Kα₁) throughout.

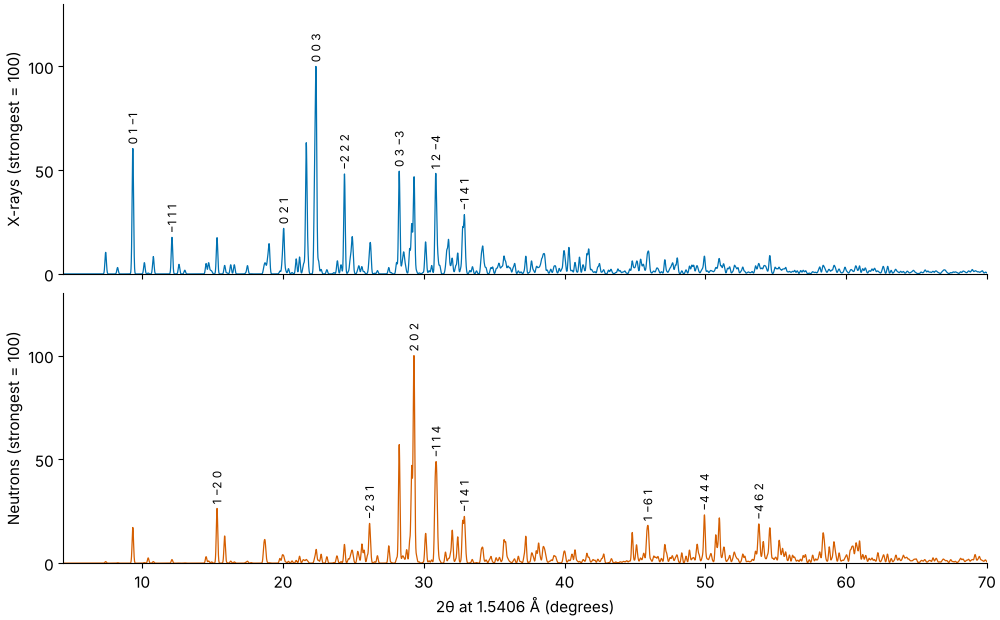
The calculated powder pattern of S17, for X-rays (top) and neutrons (bottom). Lines are given a full width of 0.12°, and some strong peaks are labelled, in the conventional cell of S17, by the reflection that adds the most at their top.

### Polymorph S17

DFT's static cell, in P1, has a = 9.470, b = 11.882 and c = 12.650 Å, with α = 100.9°, β = 102.5° and γ = 111.2°. The thermal strain comes from the learned potential's phonons in twelve strained cells. To first order it is the elastic compliance times Σ E·γ/V, where E is a mode's energy with its zero-point part, γ its Grüneisen tensor and V the volume. At 300 K that gives 1.30%, 1.56% and 0.85% along a, b and c. The cell then has a = 9.593, b = 12.067 and c = 12.757 Å, with α = 100.9°, β = 102.0° and γ = 111.8°, which is 3.5% larger in volume. The fractional coordinates are left as DFT's.

#### Thermal motion

An atom of mass m has U = Σ E·e·e*/(m·ω²), averaged over the mesh's wave vectors and summed over the branches, where E is a mode's energy with its zero-point part and e the atom's part of its eigenvector. These come from the learned potential's harmonic phonons, on a mesh of 8×8×6. A finite mesh misses a little of the longest waves' motion. At 300 K the distinct sites have the following, in Å², with B = 8π²U for the mean.

| Element and Wyckoff letter | x | y | z | Least U | Middle | Greatest | Mean U | B |
| --- | --- | --- | --- | --- | --- | --- | --- | --- |
| Cl a | 0.6058 | 0.3493 | 0.1581 | 0.0266 | 0.0385 | 0.0458 | 0.0370 | 2.92 |
| Cl a | 0.9537 | 0.0171 | 0.3343 | 0.0303 | 0.0780 | 0.0921 | 0.0668 | 5.27 |
| Cl a | 0.6336 | 0.9932 | 0.5053 | 0.0325 | 0.0438 | 0.0821 | 0.0528 | 4.17 |
| Cl a | 0.1968 | 0.2964 | 0.5592 | 0.0295 | 0.0417 | 0.0872 | 0.0528 | 4.17 |
| Cl a | 0.3462 | 0.0821 | 0.9057 | 0.0225 | 0.0387 | 0.0515 | 0.0376 | 2.97 |
| Cl a | 0.3694 | 0.1674 | 0.3407 | 0.0261 | 0.0350 | 0.0562 | 0.0391 | 3.09 |
| Cl a | 0.7153 | 0.3242 | 0.8456 | 0.0297 | 0.0513 | 0.0940 | 0.0583 | 4.61 |
| Cl a | 0.5403 | 0.9198 | 0.7688 | 0.0230 | 0.0352 | 0.0423 | 0.0335 | 2.64 |
| Cl a | 0.2893 | 0.6819 | 0.4993 | 0.0241 | 0.0434 | 0.0671 | 0.0449 | 3.54 |
| Cl a | 0.6173 | 0.4178 | 0.5914 | 0.0220 | 0.0355 | 0.0576 | 0.0384 | 3.03 |
| Cl a | 0.1742 | 0.2529 | 0.0842 | 0.0245 | 0.0366 | 0.0503 | 0.0371 | 2.93 |
| Cl a | 0.8751 | 0.6538 | 0.8756 | 0.0204 | 0.0368 | 0.0692 | 0.0422 | 3.33 |
| Cl a | 0.0220 | 0.3957 | 0.2719 | 0.0280 | 0.0360 | 0.1010 | 0.0550 | 4.34 |
| Cl a | 0.0317 | 0.4622 | 0.7108 | 0.0244 | 0.0331 | 0.0815 | 0.0463 | 3.66 |
| Cl a | 0.4949 | 0.6648 | 0.1840 | 0.0282 | 0.0389 | 0.0426 | 0.0365 | 2.89 |
| Cl a | 0.3902 | 0.4161 | 0.9152 | 0.0302 | 0.0397 | 0.0510 | 0.0403 | 3.18 |
| Cl a | 0.7253 | 0.7489 | 0.5986 | 0.0249 | 0.0494 | 0.0597 | 0.0447 | 3.53 |
| Cl a | 0.2984 | 0.7326 | 0.9424 | 0.0235 | 0.0385 | 0.0424 | 0.0348 | 2.75 |
| Cl a | 0.8705 | 0.6287 | 0.3892 | 0.0260 | 0.0377 | 0.0940 | 0.0526 | 4.15 |
| Cl a | 0.5515 | 0.0066 | 0.1919 | 0.0221 | 0.0367 | 0.0432 | 0.0340 | 2.68 |
| Cl a | 0.9447 | 0.0830 | 0.7805 | 0.0344 | 0.0506 | 0.1494 | 0.0781 | 6.17 |
| Cl a | 0.7361 | 0.8335 | 0.0294 | 0.0240 | 0.0415 | 0.0516 | 0.0390 | 3.08 |
| Cl a | 0.2740 | 0.0109 | 0.5622 | 0.0306 | 0.0495 | 0.0855 | 0.0552 | 4.36 |
| Cl a | 0.1112 | 0.6936 | 0.1981 | 0.0346 | 0.0424 | 0.0911 | 0.0560 | 4.42 |
| K a | 0.7436 | 0.5819 | 0.0754 | 0.0307 | 0.0421 | 0.0626 | 0.0451 | 3.56 |
| Zn a | 0.2189 | 0.1283 | 0.4499 | 0.0304 | 0.0346 | 0.0366 | 0.0338 | 2.67 |
| Zn a | 0.3762 | 0.2681 | 0.0111 | 0.0241 | 0.0278 | 0.0332 | 0.0284 | 2.24 |
| Zn a | 0.8155 | 0.4722 | 0.7480 | 0.0218 | 0.0274 | 0.0381 | 0.0291 | 2.30 |
| Zn a | 0.0896 | 0.6034 | 0.3381 | 0.0250 | 0.0287 | 0.0508 | 0.0348 | 2.75 |
| Zn a | 0.5263 | 0.8247 | 0.0860 | 0.0237 | 0.0264 | 0.0355 | 0.0285 | 2.25 |
| Zn a | 0.6956 | 0.9239 | 0.6601 | 0.0260 | 0.0394 | 0.0454 | 0.0369 | 2.91 |
| Cs a | 0.7600 | 0.1443 | 0.0261 | 0.0309 | 0.0344 | 0.0369 | 0.0341 | 2.69 |
| Cs a | 0.7862 | 0.2692 | 0.4266 | 0.0301 | 0.0408 | 0.0740 | 0.0483 | 3.81 |
| Cs a | 0.4324 | 0.4736 | 0.3576 | 0.0279 | 0.0370 | 0.0436 | 0.0362 | 2.85 |
| Cs a | 0.4704 | 0.6100 | 0.7462 | 0.0299 | 0.0339 | 0.0446 | 0.0361 | 2.85 |
| Cs a | 0.1138 | 0.7898 | 0.6981 | 0.0305 | 0.0351 | 0.0442 | 0.0366 | 2.89 |
| Cs a | 0.1511 | 0.9456 | 0.0839 | 0.0276 | 0.0352 | 0.0458 | 0.0362 | 2.86 |
| Au a | 0.0733 | 0.1896 | 0.6722 | 0.0321 | 0.0380 | 0.0807 | 0.0503 | 3.97 |
| Au a | 0.4911 | 0.1667 | 0.7067 | 0.0308 | 0.0447 | 0.0643 | 0.0466 | 3.68 |
| Au a | 0.5745 | 0.8242 | 0.3516 | 0.0275 | 0.0396 | 0.0474 | 0.0382 | 3.01 |
| Au a | 0.8983 | 0.8227 | 0.3657 | 0.0264 | 0.0397 | 0.0828 | 0.0496 | 3.92 |
| Tl a | 0.1301 | 0.4789 | 0.9853 | 0.0344 | 0.0467 | 0.0692 | 0.0501 | 3.96 |

| T (K) | Mean U of Cl | Mean U of K | Mean U of Zn | Mean U of Cs | Mean U of Au | Mean U of Tl |
| --- | --- | --- | --- | --- | --- | --- |
| 0 | 0.0050 | 0.0054 | 0.0030 | 0.0029 | 0.0025 | 0.0028 |
| 100 | 0.0164 | 0.0159 | 0.0111 | 0.0129 | 0.0156 | 0.0169 |
| 200 | 0.0312 | 0.0304 | 0.0215 | 0.0254 | 0.0308 | 0.0335 |
| 300 | 0.0464 | 0.0451 | 0.0319 | 0.0379 | 0.0462 | 0.0501 |
| 400 | 0.0616 | 0.0600 | 0.0425 | 0.0505 | 0.0615 | 0.0668 |
| 600 | 0.0922 | 0.0898 | 0.0636 | 0.0757 | 0.0922 | 0.1001 |
| 900 | 0.1381 | 0.1345 | 0.0953 | 0.1135 | 0.1383 | 0.1501 |

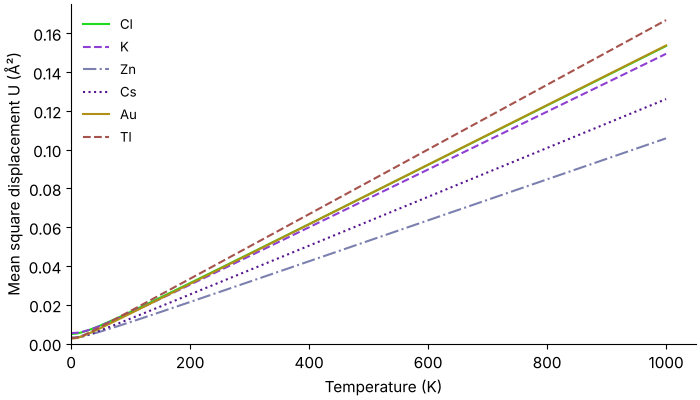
The harmonic mean square displacement along one direction in S17, averaged over directions and over each element's atoms. What remains at 0 K is zero-point motion.

#### The strongest X-ray line, worked through

For 0 0 3, d = 3.9763 Å, so 2θ = 22.34° and sin θ/λ = 0.1257 per Å. Each element's sum is over its atoms in the calculated cell of 42, and holds their phases and thermal factors.

| Element | f (electrons) | Sum, real part | Imaginary part |
| --- | --- | --- | --- |
| Cl | 14.41 | −3.846 | −4.416 |
| K | 15.97 | 0.139 | 0.917 |
| Zn | 27.02 | 2.291 | 2.881 |
| Cs | 48.92 | 2.389 | 4.253 |
| Au | 73.31 | 3.299 | 1.606 |
| Tl | 74.87 | 0.886 | −0.251 |

Adding f times each sum gives |F| = 548.6 electrons. The line's strength is |F|² times the number of equivalent reflections, 2, times the Lorentz and polarisation factor (1 + cos²2θ)/(sin²θ·cos θ) = 50.4. Neutrons have the same form without the factor 1 + cos²2θ.

#### Lines

From 2θ = 3.1° to 70°, 555 distinct reflections reach 1% of the strongest for X-rays or for neutrons. These are the 150 strongest. Reflections that overlap are listed apart.

| h k l | d (Å) | 2θ (°) | Equivalents | X-ray F (electrons) | X-ray strength (strongest = 100) | Neutron F (fm) | Neutron strength (strongest = 100) |
| --- | --- | --- | --- | --- | --- | --- | --- |
| 0 0 1 | 11.9289 | 7.40 | 2 | 72.5 | 16.5 | 5.6 | 1.1 |
| 0 1 0 | 10.7089 | 8.25 | 2 | 44.1 | 4.9 | 3.4 | 0.3 |
| 0 1 −1 | 9.4668 | 9.33 | 2 | 220.8 | 96.1 | 34.2 | 26.6 |
| 1 −1 0 | 8.7043 | 10.15 | 2 | 72.1 | 8.7 | 4.7 | 0.4 |
| 1 0 −1 | 8.1937 | 10.79 | 2 | 95.1 | 13.3 | 8.2 | 1.2 |
| −1 1 1 | 7.2993 | 12.12 | 2 | 155.2 | 28.0 | 14.0 | 2.7 |
| 0 1 1 | 7.0123 | 12.61 | 2 | 82.8 | 7.4 | 2.8 | 0.1 |
| 1 0 1 | 6.0871 | 14.54 | 2 | 99.6 | 8.0 | 22.6 | 4.8 |
| 0 1 −2 | 6.0137 | 14.72 | 2 | 104.2 | 8.5 | 13.2 | 1.6 |
| 1 −2 0 | 5.7809 | 15.31 | 2 | 128.3 | 11.9 | 49.0 | 20.5 |
| 1 0 −2 | 5.7801 | 15.32 | 2 | 148.4 | 15.9 | 48.9 | 20.3 |
| 1 1 0 | 5.5841 | 15.86 | 2 | 98.5 | 6.5 | 50.5 | 20.3 |
| 1 −2 1 | 5.4378 | 16.29 | 2 | 105.1 | 7.0 | 14.2 | 1.5 |
| 0 2 0 | 5.3545 | 16.54 | 2 | 106.8 | 7.1 | 11.4 | 1.0 |
| 1 1 −2 | 5.0697 | 17.48 | 2 | 107.1 | 6.3 | 14.7 | 1.4 |
| 1 −1 2 | 4.7552 | 18.64 | 2 | 95.8 | 4.4 | 44.3 | 11.3 |
| 0 2 −2 | 4.7334 | 18.73 | 2 | 117.7 | 6.6 | 48.6 | 13.5 |
| 2 −1 0 | 4.6878 | 18.92 | 2 | 148.5 | 10.3 | 3.0 | 0.1 |
| 0 1 2 | 4.6621 | 19.02 | 2 | 216.8 | 21.8 | 7.3 | 0.3 |
| 2 0 −1 | 4.4459 | 19.95 | 2 | 151.3 | 9.6 | 32.3 | 5.3 |
| 0 2 1 | 4.4244 | 20.05 | 2 | 282.7 | 33.2 | 30.1 | 4.6 |
| 2 0 0 | 4.2388 | 20.94 | 2 | 174.2 | 11.5 | 21.0 | 2.0 |
| −2 2 1 | 4.1919 | 21.18 | 2 | 186.9 | 13.0 | 33.8 | 5.1 |
| −2 1 2 | 4.1307 | 21.50 | 2 | 135.0 | 6.6 | 18.3 | 1.5 |
| 1 2 −1 | 4.1008 | 21.65 | 2 | 521.3 | 96.4 | 22.2 | 2.1 |
| 2 −1 1 | 4.0812 | 21.76 | 2 | 203.9 | 14.6 | 18.2 | 1.4 |
| 2 −2 1 | 3.9924 | 22.25 | 2 | 445.7 | 66.6 | 27.1 | 3.0 |
| 0 0 3 | 3.9763 | 22.34 | 2 | 548.6 | 100.0 | 24.9 | 2.5 |
| 1 −3 1 | 3.9717 | 22.37 | 2 | 296.7 | 29.2 | 24.9 | 2.5 |
| 1 1 −3 | 3.9712 | 22.37 | 2 | 267.3 | 23.7 | 35.8 | 5.2 |
| −1 2 2 | 3.9437 | 22.53 | 2 | 173.5 | 9.8 | 22.3 | 2.0 |
| 1 2 −2 | 3.9126 | 22.71 | 2 | 103.2 | 3.4 | 41.0 | 6.6 |
| −1 1 3 | 3.7249 | 23.87 | 2 | 181.0 | 9.5 | 26.1 | 2.4 |
| 2 1 −1 | 3.6863 | 24.12 | 2 | 157.5 | 7.0 | 17.9 | 1.1 |
| −2 2 2 | 3.6496 | 24.37 | 2 | 525.0 | 76.4 | 62.1 | 13.3 |
| 2 −3 0 | 3.5915 | 24.77 | 2 | 179.6 | 8.6 | 30.0 | 3.0 |
| 2 1 −2 | 3.5808 | 24.85 | 2 | 176.8 | 8.3 | 39.1 | 5.1 |
| 0 3 0 | 3.5696 | 24.92 | 2 | 299.0 | 23.6 | 45.6 | 6.9 |
| 1 −1 3 | 3.5176 | 25.30 | 2 | 89.5 | 2.1 | 49.6 | 7.9 |
| 2 0 −3 | 3.4789 | 25.58 | 2 | 122.3 | 3.7 | 48.2 | 7.3 |
| 2 −3 1 | 3.4736 | 25.62 | 2 | 95.4 | 2.3 | 50.2 | 7.9 |
| 1 −2 3 | 3.4549 | 25.77 | 2 | 85.1 | 1.8 | 55.2 | 9.4 |
| 1 2 −3 | 3.4252 | 25.99 | 2 | 25.6 | 0.2 | 40.4 | 5.0 |
| −2 3 1 | 3.4055 | 26.15 | 2 | 166.3 | 6.6 | 70.7 | 15.1 |
| −2 1 3 | 3.4052 | 26.15 | 2 | 161.3 | 6.2 | 62.8 | 11.9 |
| 2 −2 2 | 3.3955 | 26.22 | 2 | 279.9 | 18.6 | 47.1 | 6.6 |
| 1 2 1 | 3.3349 | 26.71 | 2 | 105.8 | 2.6 | 43.7 | 5.5 |
| 1 0 3 | 3.2393 | 27.51 | 2 | 151.0 | 4.9 | 68.8 | 12.9 |
| −3 1 1 | 3.1763 | 28.07 | 2 | 195.0 | 7.8 | 27.5 | 2.0 |
| 0 3 −3 | 3.1556 | 28.26 | 2 | 623.4 | 78.8 | 184.6 | 88.4 |
| 0 1 −4 | 3.1189 | 28.60 | 2 | 234.4 | 10.9 | 30.1 | 2.3 |
| 3 −2 0 | 3.1084 | 28.70 | 2 | 168.7 | 5.6 | 25.6 | 1.7 |
| 1 −3 3 | 3.0983 | 28.79 | 2 | 58.1 | 0.7 | 62.4 | 9.8 |
| 3 −1 0 | 3.0767 | 29.00 | 2 | 312.9 | 18.8 | 79.5 | 15.6 |
| −3 1 2 | 3.0621 | 29.14 | 2 | 408.2 | 31.6 | 166.3 | 67.7 |
| 2 1 1 | 3.0577 | 29.18 | 2 | 199.4 | 7.5 | 38.2 | 3.6 |
| −1 3 2 | 3.0480 | 29.28 | 2 | 289.2 | 15.7 | 160.9 | 62.8 |
| 2 0 2 | 3.0436 | 29.32 | 2 | 572.0 | 61.3 | 203.3 | 100.0 |
| −3 2 2 | 2.9659 | 30.11 | 2 | 268.9 | 12.8 | 69.9 | 11.2 |
| 3 0 −1 | 2.9603 | 30.17 | 2 | 238.4 | 10.0 | 69.1 | 10.9 |
| 3 0 −2 | 2.9228 | 30.56 | 2 | 194.2 | 6.5 | 32.5 | 2.4 |
| 3 −3 0 | 2.9014 | 30.79 | 2 | 181.5 | 5.6 | 118.6 | 31.0 |
| 1 −4 2 | 2.8967 | 30.84 | 2 | 378.8 | 24.1 | 80.5 | 14.2 |
| 1 2 −4 | 2.8964 | 30.85 | 2 | 467.7 | 36.7 | 92.4 | 18.8 |
| 3 −2 1 | 2.8930 | 30.88 | 2 | 213.4 | 7.6 | 65.1 | 9.3 |
| 2 −4 0 | 2.8905 | 30.91 | 2 | 159.3 | 4.2 | 58.7 | 7.5 |
| 2 0 −4 | 2.8901 | 30.92 | 2 | 115.3 | 2.2 | 51.4 | 5.8 |
| −1 1 4 | 2.8890 | 30.93 | 2 | 277.1 | 12.8 | 124.8 | 34.1 |
| 2 −4 1 | 2.8813 | 31.01 | 2 | 230.5 | 8.8 | 57.2 | 7.1 |
| −3 3 1 | 2.8695 | 31.14 | 2 | 192.9 | 6.1 | 28.6 | 1.8 |
| 1 3 −3 | 2.8341 | 31.54 | 2 | 138.8 | 3.1 | 61.5 | 8.0 |
| 3 0 0 | 2.8259 | 31.64 | 2 | 306.3 | 14.9 | 3.2 | 0.0 |
| 1 2 2 | 2.8147 | 31.77 | 2 | 381.1 | 22.9 | 29.2 | 1.8 |
| 1 1 3 | 2.8036 | 31.89 | 2 | 171.9 | 4.6 | 53.7 | 6.0 |
| 0 4 −1 | 2.7930 | 32.02 | 2 | 186.2 | 5.4 | 17.1 | 0.6 |
| 2 2 0 | 2.7921 | 32.03 | 2 | 96.2 | 1.4 | 101.4 | 21.1 |
| 3 −3 1 | 2.7715 | 32.27 | 2 | 186.1 | 5.3 | 33.5 | 2.3 |
| 2 −1 3 | 2.7601 | 32.41 | 2 | 288.9 | 12.6 | 85.9 | 14.8 |
| 3 0 −3 | 2.7312 | 32.76 | 2 | 455.3 | 30.6 | 121.8 | 29.1 |
| −1 4 1 | 2.7214 | 32.89 | 2 | 522.7 | 40.0 | 121.6 | 28.9 |
| 2 −3 3 | 2.7141 | 32.98 | 2 | 198.8 | 5.8 | 40.7 | 3.2 |
| 2 1 2 | 2.6287 | 34.08 | 2 | 267.6 | 9.7 | 43.7 | 3.5 |
| 3 1 −2 | 2.6270 | 34.10 | 2 | 156.5 | 3.3 | 55.4 | 5.6 |
| 1 −3 4 | 2.6203 | 34.19 | 2 | 364.4 | 17.9 | 66.4 | 8.0 |
| 3 1 −1 | 2.6122 | 34.30 | 2 | 212.7 | 6.0 | 22.1 | 0.9 |
| 3 −4 0 | 2.5690 | 34.90 | 2 | 199.9 | 5.1 | 20.2 | 0.7 |
| 2 0 3 | 2.5385 | 35.33 | 2 | 195.6 | 4.8 | 15.2 | 0.4 |
| 3 −4 1 | 2.5131 | 35.70 | 2 | 318.5 | 12.4 | 96.8 | 15.7 |
| 1 0 −5 | 2.5049 | 35.82 | 2 | 262.3 | 8.4 | 92.4 | 14.2 |
| 2 3 −1 | 2.4118 | 37.25 | 2 | 347.7 | 13.5 | 112.7 | 19.7 |
| 0 4 −4 | 2.3667 | 37.99 | 2 | 179.8 | 3.5 | 73.9 | 8.2 |
| −3 2 4 | 2.3564 | 38.16 | 2 | 142.8 | 2.2 | 78.5 | 9.1 |
| 4 −2 0 | 2.3439 | 38.37 | 2 | 293.3 | 9.0 | 2.7 | 0.0 |
| 0 3 3 | 2.3374 | 38.48 | 2 | 305.1 | 9.7 | 73.2 | 7.8 |
| 0 2 4 | 2.3311 | 38.59 | 2 | 312.7 | 10.1 | 58.8 | 5.0 |
| −2 3 4 | 2.2550 | 39.95 | 2 | 311.1 | 9.2 | 37.6 | 1.9 |
| 2 3 −4 | 2.2375 | 40.27 | 2 | 276.0 | 7.1 | 29.9 | 1.2 |
| 0 5 −2 | 2.2349 | 40.32 | 2 | 372.6 | 13.0 | 31.7 | 1.4 |
| 0 4 2 | 2.2122 | 40.76 | 2 | 274.1 | 6.9 | 74.5 | 7.3 |
| 0 1 5 | 2.1961 | 41.07 | 2 | 306.6 | 8.4 | 25.3 | 0.8 |
| 3 −1 3 | 2.1846 | 41.29 | 2 | 236.0 | 4.9 | 30.7 | 1.2 |
| −4 4 1 | 2.1699 | 41.59 | 2 | 382.2 | 12.7 | 55.3 | 3.9 |
| −3 1 5 | 2.1638 | 41.71 | 2 | 322.9 | 9.0 | 25.2 | 0.8 |
| 1 1 −6 | 2.1260 | 42.49 | 2 | 264.5 | 5.8 | 20.6 | 0.5 |
| 3 1 −5 | 2.1115 | 42.79 | 2 | 177.7 | 2.6 | 68.9 | 5.7 |
| 2 −3 5 | 2.0210 | 44.81 | 2 | 322.0 | 7.7 | 126.9 | 18.0 |
| 2 −6 1 | 2.0083 | 45.11 | 2 | 131.8 | 1.3 | 84.4 | 7.9 |
| 3 2 1 | 1.9958 | 45.41 | 2 | 258.8 | 4.8 | 13.2 | 0.2 |
| 1 5 −3 | 1.9789 | 45.82 | 2 | 82.2 | 0.5 | 67.0 | 4.8 |
| 3 2 −5 | 1.9771 | 45.86 | 2 | 276.0 | 5.3 | 115.9 | 14.4 |
| 3 3 −3 | 1.9759 | 45.89 | 2 | 294.9 | 6.1 | 41.5 | 1.8 |
| 1 −6 1 | 1.9735 | 45.95 | 2 | 156.0 | 1.7 | 115.6 | 14.3 |
| 1 5 −1 | 1.9721 | 45.98 | 2 | 352.6 | 8.7 | 66.2 | 4.7 |
| 3 −6 0 | 1.9270 | 47.12 | 2 | 330.4 | 7.2 | 83.9 | 7.2 |
| 1 5 −4 | 1.9050 | 47.70 | 2 | 299.7 | 5.8 | 14.1 | 0.2 |
| 0 5 −5 | 1.8934 | 48.01 | 2 | 358.7 | 8.1 | 45.3 | 2.0 |
| 4 −3 3 | 1.8818 | 48.33 | 2 | 141.4 | 1.2 | 80.6 | 6.4 |
| −3 6 1 | 1.8708 | 48.63 | 2 | 210.6 | 2.7 | 71.2 | 4.9 |
| 5 −2 0 | 1.8622 | 48.87 | 2 | 197.2 | 2.4 | 79.2 | 6.0 |
| 4 −2 3 | 1.8560 | 49.04 | 2 | 306.3 | 5.6 | 35.3 | 1.2 |
| 2 0 5 | 1.8512 | 49.18 | 2 | 293.0 | 5.1 | 37.0 | 1.3 |
| 4 2 −3 | 1.8376 | 49.57 | 2 | 87.0 | 0.4 | 75.4 | 5.3 |
| −4 4 4 | 1.8248 | 49.94 | 2 | 439.6 | 11.2 | 185.6 | 32.0 |
| 5 −1 0 | 1.7978 | 50.74 | 2 | 251.7 | 3.5 | 147.1 | 19.5 |
| 2 1 −7 | 1.7937 | 50.87 | 2 | 125.1 | 0.9 | 83.5 | 6.3 |
| 1 3 4 | 1.7892 | 51.00 | 2 | 413.0 | 9.4 | 187.6 | 31.5 |
| 0 6 0 | 1.7848 | 51.14 | 2 | 302.8 | 5.0 | 55.0 | 2.7 |
| 5 0 −1 | 1.7551 | 52.07 | 2 | 321.4 | 5.4 | 85.0 | 6.3 |
| −4 6 2 | 1.7027 | 53.79 | 2 | 232.9 | 2.6 | 112.7 | 10.4 |
| −4 2 6 | 1.7026 | 53.80 | 2 | 190.2 | 1.8 | 102.5 | 8.6 |
| 5 −3 2 | 1.7004 | 53.87 | 2 | 253.9 | 3.1 | 109.3 | 9.8 |
| 1 1 6 | 1.6930 | 54.13 | 2 | 164.4 | 1.3 | 96.2 | 7.5 |
| 1 −2 7 | 1.6847 | 54.42 | 2 | 156.2 | 1.2 | 77.6 | 4.9 |
| 2 −7 3 | 1.6808 | 54.56 | 2 | 271.1 | 3.5 | 88.4 | 6.3 |
| 2 3 −7 | 1.6806 | 54.56 | 2 | 259.7 | 3.2 | 94.9 | 7.2 |
| 5 1 −2 | 1.6616 | 55.24 | 2 | 266.5 | 3.3 | 123.9 | 12.1 |
| 1 5 2 | 1.6548 | 55.48 | 2 | 219.8 | 2.2 | 108.0 | 9.1 |
| 3 4 −5 | 1.6414 | 55.98 | 2 | 141.9 | 0.9 | 82.7 | 5.3 |
| 1 −4 7 | 1.6355 | 56.20 | 2 | 200.1 | 1.8 | 85.0 | 5.5 |
| −4 7 1 | 1.5798 | 58.37 | 2 | 207.1 | 1.7 | 89.4 | 5.8 |
| −4 1 7 | 1.5796 | 58.37 | 2 | 176.0 | 1.3 | 91.4 | 6.0 |
| 0 6 −6 | 1.5778 | 58.45 | 2 | 187.5 | 1.4 | 91.5 | 6.0 |
| −6 4 2 | 1.5689 | 58.81 | 2 | 204.8 | 1.7 | 127.4 | 11.6 |
| −2 4 6 | 1.5612 | 59.13 | 2 | 168.1 | 1.1 | 118.3 | 9.9 |
| 1 6 1 | 1.5338 | 60.29 | 2 | 194.3 | 1.4 | 95.7 | 6.3 |
| −6 2 4 | 1.5310 | 60.41 | 2 | 163.5 | 1.0 | 98.7 | 6.7 |
| 4 2 2 | 1.5289 | 60.51 | 2 | 179.0 | 1.2 | 121.1 | 10.0 |
| −2 6 4 | 1.5240 | 60.72 | 2 | 236.3 | 2.1 | 132.0 | 11.8 |
| 4 0 4 | 1.5218 | 60.82 | 2 | 154.2 | 0.9 | 90.4 | 5.5 |
| −2 3 7 | 1.5187 | 60.96 | 2 | 359.4 | 4.7 | 122.1 | 10.1 |

### Limits

As a test, six supercells were drawn from the harmonic phonons' own distribution of displacements, with zero-point motion. This is the rms force that the harmonic constants miss in them, as a share of the whole, at the first of 100, 300 and 600 K where it passes 40%. A large share need not shift an element's mean frequency much.

| T (K) | All atoms of S17 | Cl | K | Zn | Cs | Au | Tl |
| --- | --- | --- | --- | --- | --- | --- | --- |
| 300 | 38% | 39% | 43% | 34% | 45% | 33% | 38% |
| 600 | 58% | 58% | 61% | 45% | 68% | 63% | 74% |

Texture, absorption, anomalous scattering and diffuse scattering are left out. In S17 58% of the rms force at 600 K isn't harmonic, so its values at that temperature and above are rough. For Cs in S17 45% of the rms force isn't harmonic at 300 K, so that element's motion is rough from there. No separate long-range electric term is added to the phonons, so the splitting of longitudinal from transverse optical modes is missing at Γ and rough near it.
